# Simulated properties of Y2Ti3Pb3H30, polymorph S187

The nominal charges in Y2Ti3Pb3H30 are Y +3, Ti +4, Pb +4 and H -1. A structure search gave the polymorphs and their orderings their names. “The learned potential” is the interatomic potential of that search. Our DFT code, like VASP, is a plane-wave DFT code. These logs supplement a report on the compound, whose other calculations supply the inputs that aren't derived here.

S187, an ordered state, as relaxed in r²SCAN+rVV10 with no U, in fractional coordinates:
P1; a 3.371, b 5.305, c 28.630, α 87.2, β 88.6, γ 89.9
Y 0.948 0.789 0.658
Y 0.439 0.926 0.870
Ti 0.959 0.083 0.767
Ti 0.943 0.416 0.852
Ti 0.455 0.607 0.767
H 0.404 0.872 0.417
H 0.933 0.918 0.293
H 0.334 0.994 0.186
H 0.849 0.906 0.052
H 0.474 0.796 0.957
H 0.988 0.804 0.060
H 0.457 0.348 0.264
H 0.824 0.427 0.170
H 0.048 0.387 0.449
H 0.505 0.804 0.398
H 0.455 0.941 0.787
H 0.446 0.579 0.831
H 0.959 0.762 0.739
H 0.363 0.918 0.959
H 0.934 0.684 0.892
H 0.808 0.316 0.361
H 0.316 0.428 0.251
H 0.990 0.512 0.162
H 0.482 0.393 0.073
H 0.955 0.379 0.999
H 0.343 0.301 0.085
H 0.801 0.843 0.279
H 0.485 0.924 0.172
H 0.948 0.278 0.462
H 0.919 0.402 0.344
H 0.953 0.429 0.785
H 0.934 0.139 0.900
H 0.946 0.091 0.831
H 0.933 0.367 0.974
H 0.438 0.330 0.879
Pb 0.720 0.322 0.585
Pb 0.459 0.282 0.691
Pb 0.374 0.834 0.545
Y has 1 or 11 H at 2.17–2.55 Å; Ti has 5 to 8 H at 1.82–2.03 Å; H–H contacts of 0.74–0.75 Å; Ti–Ti contacts of 3.03 Å; Ti–Pb contacts of 2.85–2.88 Å.
By those neighbours, the Y polyhedra share faces with one another and form isolated groups and chains; the Ti polyhedra share corners and edges with one another and form sheets; no two Pb share an anion. All the bonds between cations and anions together form isolated groups and sheets.

A calculation below may use another cell or other axes, or relax the structure again.

## Magnetism of Y2Ti3Pb3H30, polymorph S187

These runs are our DFT code's, and start from VASP's structure. Unless another functional is named they are based on r²SCAN, with a Hubbard U where the polymorph has one.

These runs look for the magnetic ground state. They fix a Hubbard U, try several fillings of the open shells, and go on to compare spin orders where there are any to compare.

Starting structure, polymorph S187, as r²SCAN+rVV10 relaxed it
atoms  volume (Å³ an atom)
38     13.455

The state that goes on, after relaxation of the cell and atoms in r²SCAN+D4, polymorph S187
state    atoms  volume (Å³ an atom)  space group  E (eV)        gap (eV)  moments (μB)
start 1  38     13.593               P1           -51480.99543  0.0       Ti +0.15,+0.56,+0.32

The primitive cell to which the supercells and wavevectors below refer, and its spins, polymorph S187
a =   3.4170   0.0025   0.0043  (Å; length 3.417)
b =   0.0107   5.2577   0.0182  (Å; length 5.258)
c =   0.7750   1.3884  28.7573  (Å; length 28.801)
element  fractional position   moment (μB)
Ti       0.9447 0.4116 0.8519  +0.56
Ti       0.4655 0.6093 0.7667  +0.32

The order that is called the lowest from here on, polymorph S187
uu in 100/010/001
It lies 0.018 meV a primitive cell above uuuu in 100/011/002, and is taken because a near-tie goes to the earlier supercell in a fixed list, and to parallel spins.

Heisenberg fit, E = −Σ J s·s′ over pairs of unit spins within 13.5 Å, polymorph S187: 2 orders, rms energy 19.519 meV, rms miss of an order that is left out 0.000 meV
pair   distance (Å)  pairs a cell  J (meV)         error (meV)
Ti–Ti  3.12–3.13     2             not determined
Ti–Ti  3.42–3.42     2             not determined
Ti–Ti  5.26–5.28     4             2.117           0.897
Ti–Ti  5.75–5.76     2             not determined
Ti–Ti  6.26–6.28     4             not determined
Ti–Ti  6.83–6.86     4             not determined
Ti–Ti  7.14–7.16     2             not determined
Ti–Ti  8.38–8.40     2             not determined
Ti–Ti  8.61–8.63     4             not determined
Ti–Ti  8.93–8.94     2             not determined
Ti–Ti  9.88–10.06    4             not determined
Ti–Ti  10.25–10.25   2             not determined
Ti–Ti  10.52–10.52   2             not determined
Ti–Ti  10.80–10.83   2             not determined
Ti–Ti  11.05–11.17   6             not determined
Ti–Ti  11.51–11.53   4             not determined
Ti–Ti  11.81–11.82   2             not determined
Ti–Ti  12.24–12.25   2             not determined
Ti–Ti  12.53–12.56   4             not determined
Ti–Ti  12.75–12.78   2             not determined
Ti–Ti  12.95–13.10   4             not determined

No Monte Carlo for polymorph S187, as the fit doesn't determine the couplings: it has under four orders
range of the orders' energies, a spin, over k_B (K): 113

The lowest order after its own relaxation in r²SCAN+D4, polymorph S187
state         atoms  volume (Å³ an atom)  space group  E (eV)        gap (eV)  moments (μB)
lowest order  38     13.594               P1           -51481.01054  0.0       Ti +0.15,+0.57,+0.37



Our DFT code, the lowest of the runs with spin–orbit coupling, polymorph S187. Fully relativistic potentials give this energy a zero of its own
Magnetization: |M| = 1.8033 μB,  M = (+1.8033, -0.0039, -0.0107) μB
E sigma→0 (E₀):  -51367.962205 eV

On the structure relaxed in HSE06+D4, polymorph S187 (38 atoms, P1, 13.335 Å³ an atom). The gaps are between the points of a coarse k-mesh, and so are upper limits
method and order          E (eV)        gap (eV)  net moment (μB)  moments (μB)
HSE06+D4, lowest order    -51416.45995  0.0       1.0              Ti -0.55,+0.61,+0.62
HSE06+D4, parallel spins  -51416.48166  0.0       -1.0             Ti +0.54,-0.67,-0.55
runs in which some moments turned over or changed size, to under a third, and which so ended in another state than they started in: the second row

The lowest order's own cell after that relaxation, and its moments over 0.3 μB, polymorph S187
a =   3.4176   0.0191   0.0419  (Å; length 3.418)
b =   0.0364   5.3171   0.1239  (Å; length 5.319)
c =   1.0970   1.9874  27.9466  (Å; length 28.039)
element  fractional position   moment (μB)
Ti       0.9828 0.0558 0.7627  -0.55
Ti       0.9610 0.3679 0.8485  +0.61
Ti       0.4456 0.5878 0.7619  +0.62

### Limits

An order is the lowest only among the collinear ones that were tried, and on the one state of the open shells that they started from. Any temperature is for classical spins with fitted couplings. For an open f shell that isn't half filled, those leave out the shell's large anisotropy, and the temperature is no prediction.

## Powder patterns and thermal motion of polymorph S187

DFT here is VASP in r²SCAN+rVV10.

The phonons here are calculated in the learned interatomic potential that was used for the structure search.

A powder pattern is how a laboratory would recognise the phase. The lines' places follow from the cell by Bragg's law, λ = 2d sin θ, and their strengths from the structure factor F = Σ f·exp(−2π² g·U·g)·exp(2πi g·r), summed over the atoms. Here g is the reciprocal vector of length 1/d, r an atom's place, U its tensor of mean square displacements, and f its scattering strength. For X-rays f starts at the atomic number and falls with sin θ/λ, and for neutrons it's a fixed length, which doesn't grow with the atomic number. Both come from standard tables for neutral, natural atoms. The wavelength is set to λ = 1.5406 Å (copper Kα₁) throughout.

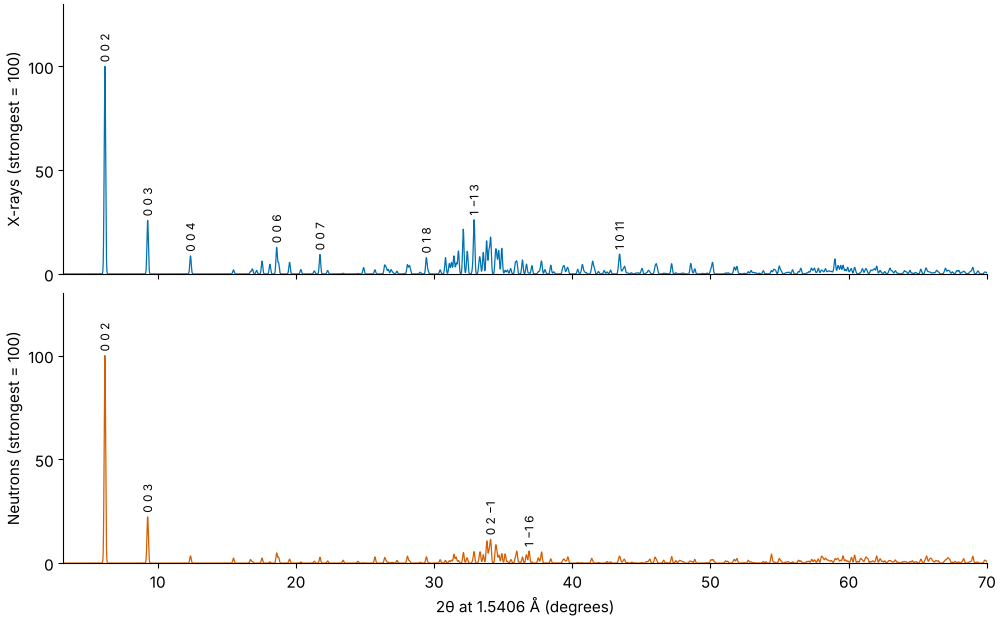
The calculated powder pattern of S187, for X-rays (top) and neutrons (bottom). Lines are given a full width of 0.12°, and some strong peaks are labelled, in the conventional cell of S187, by the reflection that adds the most at their top.

### Polymorph S187

DFT's static cell, in P1, has a = 3.371, b = 5.305 and c = 28.630 Å, with α = 87.2°, β = 88.6° and γ = 89.9°. No thermal expansion could be calculated for it, so that cell is used, and a warm sample's lines would shift.

Its harmonic phonons in the learned potential aren't all real as interpolated, so no thermal factors are applied, and the lines at high angles are too strong.

#### The strongest X-ray line, worked through

For 0 0 2, d = 14.2939 Å, so 2θ = 6.18° and sin θ/λ = 0.0350 per Å. Each element's sum is over its atoms in the calculated cell of 38, and holds their phases.

| Element | f (electrons) | Sum, real part | Imaginary part |
| --- | --- | --- | --- |
| H | 0.98 | −1.081 | −6.308 |
| Ti | 21.58 | −2.238 | −1.386 |
| Y | 38.39 | −0.471 | −0.084 |
| Pb | 81.36 | 0.582 | 2.095 |

Adding f times each sum gives |F| = 132.7 electrons. The line's strength is |F|² times the number of equivalent reflections, 2, times the Lorentz and polarisation factor (1 + cos²2θ)/(sin²θ·cos θ) = 685.7. Neutrons have the same form without the factor 1 + cos²2θ.

#### Lines

From 2θ = 3.1° to 70°, 197 distinct reflections reach 1% of the strongest for X-rays or for neutrons. These are the 150 strongest. Reflections that overlap are listed apart.

| h k l | d (Å) | 2θ (°) | Equivalents | X-ray F (electrons) | X-ray strength (strongest = 100) | Neutron F (fm) | Neutron strength (strongest = 100) |
| --- | --- | --- | --- | --- | --- | --- | --- |
| 0 0 2 | 14.2939 | 6.18 | 2 | 132.7 | 100.0 | 49.3 | 100.0 |
| 0 0 3 | 9.5293 | 9.27 | 2 | 101.3 | 25.8 | 34.9 | 22.3 |
| 0 0 4 | 7.1470 | 12.37 | 2 | 78.7 | 8.7 | 18.4 | 3.5 |
| 0 0 5 | 5.7176 | 15.49 | 2 | 47.0 | 2.0 | 19.2 | 2.4 |
| 0 1 0 | 5.2992 | 16.72 | 2 | 39.6 | 1.2 | 17.5 | 1.7 |
| 0 1 1 | 5.2562 | 16.85 | 2 | 56.9 | 2.4 | 11.9 | 0.8 |
| 0 1 −1 | 5.1659 | 17.15 | 2 | 48.6 | 1.7 | 2.1 | 0.0 |
| 0 1 2 | 5.0490 | 17.55 | 2 | 94.8 | 6.2 | 21.7 | 2.4 |
| 0 1 −2 | 4.8922 | 18.12 | 2 | 85.2 | 4.7 | 11.3 | 0.6 |
| 0 0 6 | 4.7646 | 18.61 | 2 | 144.1 | 12.7 | 32.4 | 4.9 |
| 0 1 3 | 4.7295 | 18.75 | 2 | 92.6 | 5.1 | 24.9 | 2.8 |
| 0 1 −3 | 4.5390 | 19.54 | 2 | 101.2 | 5.6 | 21.3 | 1.9 |
| 0 1 4 | 4.3588 | 20.36 | 2 | 64.7 | 2.1 | 12.2 | 0.6 |
| 0 1 −4 | 4.1615 | 21.33 | 2 | 56.7 | 1.5 | 16.3 | 0.9 |
| 0 0 7 | 4.0840 | 21.74 | 2 | 145.6 | 9.4 | 28.9 | 2.8 |
| 0 1 5 | 3.9839 | 22.30 | 2 | 62.5 | 1.6 | 18.1 | 1.1 |
| 0 1 −5 | 3.7961 | 23.42 | 2 | 29.3 | 0.3 | 21.9 | 1.4 |
| 0 0 8 | 3.5735 | 24.90 | 2 | 96.3 | 3.1 | 7.8 | 0.2 |
| 0 1 −6 | 3.4608 | 25.72 | 2 | 79.8 | 2.0 | 34.9 | 3.0 |
| 1 0 0 | 3.3700 | 26.43 | 2 | 117.3 | 4.0 | 33.5 | 2.6 |
| 1 0 1 | 3.3563 | 26.54 | 2 | 99.7 | 2.9 | 20.1 | 0.9 |
| 1 0 −1 | 3.3375 | 26.69 | 2 | 86.9 | 2.2 | 14.1 | 0.5 |
| 0 1 7 | 3.3132 | 26.89 | 2 | 85.8 | 2.1 | 10.7 | 0.3 |
| 0 0 9 | 3.1764 | 28.07 | 2 | 130.6 | 4.4 | 40.0 | 3.3 |
| 0 1 −7 | 3.1617 | 28.20 | 2 | 113.2 | 3.3 | 23.2 | 1.1 |
| 1 0 −3 | 3.1535 | 28.28 | 2 | 81.0 | 1.7 | 11.1 | 0.3 |
| 0 1 8 | 3.0315 | 29.44 | 2 | 181.9 | 7.7 | 39.9 | 3.0 |
| 1 0 −4 | 3.0203 | 29.55 | 2 | 83.1 | 1.6 | 14.0 | 0.4 |
| 1 0 5 | 2.9343 | 30.44 | 2 | 94.8 | 2.0 | 30.3 | 1.7 |
| 0 1 −8 | 2.8985 | 30.82 | 2 | 192.8 | 7.9 | 27.3 | 1.3 |
| 1 0 −5 | 2.8732 | 31.10 | 2 | 155.1 | 5.0 | 26.2 | 1.2 |
| 0 0 10 | 2.8588 | 31.26 | 2 | 164.0 | 5.5 | 28.8 | 1.4 |
| 1 1 0 | 2.8443 | 31.43 | 2 | 86.5 | 1.5 | 22.4 | 0.8 |
| 1 1 1 | 2.8433 | 31.44 | 2 | 131.1 | 3.5 | 31.6 | 1.7 |
| 1 −1 0 | 2.8431 | 31.44 | 2 | 135.3 | 3.7 | 31.7 | 1.7 |
| −1 1 1 | 2.8308 | 31.58 | 2 | 81.4 | 1.3 | 34.2 | 2.0 |
| 1 −1 1 | 2.8276 | 31.62 | 2 | 142.3 | 4.1 | 26.1 | 1.1 |
| 1 1 2 | 2.8146 | 31.77 | 2 | 226.5 | 10.2 | 27.2 | 1.2 |
| 1 −1 2 | 2.7855 | 32.11 | 2 | 242.8 | 11.4 | 10.1 | 0.2 |
| 0 1 9 | 2.7845 | 32.12 | 2 | 210.1 | 8.5 | 45.7 | 3.4 |
| 1 0 6 | 2.7831 | 32.14 | 2 | 96.7 | 1.8 | 31.3 | 1.6 |
| 1 1 3 | 2.7607 | 32.40 | 2 | 236.7 | 10.6 | 34.1 | 1.9 |
| −1 1 3 | 2.7287 | 32.79 | 2 | 109.1 | 2.2 | 23.3 | 0.8 |
| 1 0 −6 | 2.7207 | 32.89 | 2 | 212.0 | 8.3 | 42.7 | 2.8 |
| 1 −1 3 | 2.7202 | 32.90 | 2 | 309.6 | 17.6 | 41.3 | 2.6 |
| 1 1 −3 | 2.6915 | 33.26 | 2 | 169.2 | 5.1 | 29.2 | 1.3 |
| 1 1 4 | 2.6857 | 33.33 | 2 | 178.6 | 5.7 | 57.5 | 5.0 |
| 0 1 −9 | 2.6681 | 33.56 | 2 | 242.2 | 10.3 | 52.2 | 4.1 |
| 0 2 1 | 2.6501 | 33.80 | 2 | 192.5 | 6.4 | 52.3 | 4.0 |
| 0 2 0 | 2.6496 | 33.80 | 2 | 220.5 | 8.4 | 35.9 | 1.9 |
| −1 1 4 | 2.6469 | 33.84 | 2 | 92.0 | 1.5 | 61.6 | 5.6 |
| 1 −1 4 | 2.6367 | 33.97 | 2 | 249.3 | 10.6 | 58.8 | 5.1 |
| 1 0 7 | 2.6306 | 34.05 | 2 | 49.7 | 0.4 | 40.7 | 2.4 |
| 0 2 2 | 2.6281 | 34.09 | 2 | 239.9 | 9.8 | 47.8 | 3.3 |
| 0 2 −1 | 2.6267 | 34.11 | 2 | 207.5 | 7.3 | 65.4 | 6.2 |
| 1 1 −4 | 2.6017 | 34.44 | 2 | 220.9 | 8.1 | 62.2 | 5.5 |
| 0 0 11 | 2.5989 | 34.48 | 2 | 118.1 | 2.3 | 40.9 | 2.4 |
| 1 1 5 | 2.5949 | 34.54 | 2 | 198.0 | 6.5 | 53.5 | 4.1 |
| 0 2 3 | 2.5853 | 34.67 | 2 | 237.7 | 9.3 | 35.7 | 1.8 |
| 0 2 −2 | 2.5829 | 34.70 | 2 | 118.1 | 2.3 | 39.9 | 2.2 |
| 1 0 −7 | 2.5692 | 34.89 | 2 | 201.4 | 6.5 | 40.5 | 2.3 |
| 0 1 10 | 2.5685 | 34.90 | 2 | 190.5 | 5.9 | 41.0 | 2.3 |
| −1 1 5 | 2.5515 | 35.14 | 2 | 104.6 | 1.7 | 57.0 | 4.5 |
| 1 −1 5 | 2.5400 | 35.31 | 2 | 110.1 | 1.9 | 23.5 | 0.8 |
| 0 2 4 | 2.5245 | 35.53 | 2 | 122.4 | 2.3 | 21.3 | 0.6 |
| 1 1 −5 | 2.5009 | 35.88 | 2 | 181.2 | 5.0 | 41.5 | 2.3 |
| 1 1 6 | 2.4935 | 35.99 | 2 | 193.7 | 5.7 | 64.9 | 5.5 |
| 0 1 −10 | 2.4666 | 36.39 | 2 | 213.7 | 6.7 | 48.1 | 3.0 |
| 0 2 5 | 2.4497 | 36.66 | 2 | 48.2 | 0.3 | 33.1 | 1.4 |
| −1 1 6 | 2.4476 | 36.69 | 2 | 162.9 | 3.8 | 43.2 | 2.4 |
| 1 −1 6 | 2.4354 | 36.88 | 2 | 60.5 | 0.5 | 68.1 | 5.8 |
| 1 0 −8 | 2.4228 | 37.08 | 2 | 167.9 | 4.0 | 20.3 | 0.5 |
| 1 1 −6 | 2.3940 | 37.54 | 2 | 87.8 | 1.1 | 45.8 | 2.5 |
| 0 1 11 | 2.3793 | 37.78 | 2 | 197.2 | 5.3 | 66.0 | 5.2 |
| 0 2 6 | 2.3647 | 38.02 | 2 | 122.6 | 2.0 | 4.4 | 0.0 |
| −1 1 7 | 2.3396 | 38.45 | 2 | 176.7 | 4.1 | 36.6 | 1.6 |
| 0 1 −11 | 2.2900 | 39.31 | 2 | 147.2 | 2.7 | 32.7 | 1.2 |
| 1 0 −9 | 2.2842 | 39.42 | 2 | 159.7 | 3.2 | 28.3 | 0.9 |
| 0 2 7 | 2.2736 | 39.61 | 2 | 114.9 | 1.6 | 4.2 | 0.0 |
| 0 2 −6 | 2.2695 | 39.68 | 2 | 141.3 | 2.4 | 51.8 | 3.0 |
| −1 1 8 | 2.2310 | 40.40 | 2 | 137.7 | 2.2 | 16.7 | 0.3 |
| 0 1 12 | 2.2133 | 40.73 | 2 | 198.0 | 4.5 | 5.0 | 0.0 |
| 0 2 8 | 2.1794 | 41.40 | 2 | 119.5 | 1.6 | 43.2 | 1.9 |
| 0 2 −7 | 2.1753 | 41.48 | 2 | 214.3 | 5.1 | 18.7 | 0.4 |
| 1 1 9 | 2.1694 | 41.60 | 2 | 155.1 | 2.6 | 11.6 | 0.1 |
| 0 1 −12 | 2.1346 | 42.31 | 2 | 125.1 | 1.7 | 6.9 | 0.0 |
| 1 −1 9 | 2.1125 | 42.77 | 2 | 134.8 | 1.9 | 25.9 | 0.6 |
| 0 2 9 | 2.0849 | 43.37 | 2 | 141.1 | 2.0 | 41.2 | 1.6 |
| 1 0 11 | 2.0824 | 43.42 | 2 | 188.8 | 3.5 | 31.8 | 0.9 |
| 0 2 −8 | 2.0808 | 43.46 | 2 | 177.7 | 3.1 | 33.0 | 1.0 |
| 1 1 10 | 2.0646 | 43.81 | 2 | 149.2 | 2.2 | 23.1 | 0.5 |
| 1 −1 10 | 2.0102 | 45.06 | 2 | 148.5 | 2.0 | 8.9 | 0.1 |
| 1 −2 4 | 1.9870 | 45.62 | 2 | 49.0 | 0.2 | 43.0 | 1.6 |
| 1 2 −4 | 1.9723 | 45.98 | 2 | 124.9 | 1.4 | 53.0 | 2.4 |
| −1 2 5 | 1.9715 | 46.00 | 2 | 132.0 | 1.5 | 9.8 | 0.1 |
| 1 0 12 | 1.9678 | 46.09 | 2 | 216.0 | 4.1 | 42.5 | 1.5 |
| 1 2 6 | 1.9470 | 46.61 | 2 | 61.2 | 0.3 | 41.3 | 1.4 |
| 1 2 −5 | 1.9250 | 47.18 | 2 | 146.2 | 1.8 | 21.6 | 0.4 |
| −1 2 6 | 1.9246 | 47.19 | 2 | 153.0 | 1.9 | 47.5 | 1.8 |
| −1 2 7 | 1.8728 | 48.57 | 2 | 160.7 | 2.0 | 20.0 | 0.3 |
| 1 2 −6 | 1.8728 | 48.57 | 2 | 189.9 | 2.8 | 17.1 | 0.2 |
| 1 0 13 | 1.8623 | 48.87 | 2 | 180.0 | 2.5 | 48.4 | 1.8 |
| 1 0 −13 | 1.8217 | 50.03 | 2 | 144.1 | 1.5 | 37.3 | 1.0 |
| −1 2 8 | 1.8177 | 50.15 | 2 | 193.4 | 2.7 | 27.4 | 0.6 |
| 1 2 −7 | 1.8173 | 50.16 | 2 | 195.3 | 2.7 | 25.3 | 0.5 |
| 1 0 14 | 1.7653 | 51.74 | 2 | 164.0 | 1.8 | 26.5 | 0.5 |
| −1 2 9 | 1.7604 | 51.90 | 2 | 186.2 | 2.3 | 40.1 | 1.1 |
| 2 0 0 | 1.6850 | 54.41 | 2 | 151.2 | 1.4 | 67.7 | 2.9 |
| 2 0 1 | 1.6845 | 54.43 | 2 | 59.7 | 0.2 | 47.4 | 1.4 |
| 2 0 −1 | 1.6797 | 54.59 | 2 | 173.6 | 1.8 | 23.4 | 0.4 |
| 1 0 15 | 1.6763 | 54.71 | 2 | 157.5 | 1.5 | 16.7 | 0.2 |
| 0 1 −16 | 1.6688 | 54.98 | 2 | 173.5 | 1.8 | 22.1 | 0.3 |
| 2 0 −2 | 1.6688 | 54.98 | 2 | 125.1 | 0.9 | 46.3 | 1.4 |
| 1 0 −15 | 1.6421 | 55.95 | 2 | 176.6 | 1.7 | 28.5 | 0.5 |
| 2 0 5 | 1.6269 | 56.52 | 2 | 180.8 | 1.8 | 41.4 | 1.0 |
| 1 −2 11 | 1.6071 | 57.28 | 2 | 170.7 | 1.5 | 23.8 | 0.3 |
| 2 0 6 | 1.6007 | 57.53 | 2 | 197.7 | 2.1 | 44.3 | 1.2 |
| 0 0 18 | 1.5882 | 58.03 | 2 | 130.0 | 0.9 | 64.0 | 2.4 |
| 1 3 2 | 1.5647 | 58.98 | 2 | 200.8 | 2.0 | 19.6 | 0.2 |
| 1 −3 0 | 1.5642 | 59.00 | 2 | 219.5 | 2.4 | 8.0 | 0.0 |
| 1 0 −16 | 1.5631 | 59.05 | 2 | 183.4 | 1.7 | 44.3 | 1.1 |
| 1 −3 1 | 1.5592 | 59.21 | 2 | 233.6 | 2.7 | 39.1 | 0.9 |
| 1 3 3 | 1.5576 | 59.28 | 2 | 182.5 | 1.6 | 35.6 | 0.7 |
| 2 1 −4 | 1.5545 | 59.41 | 2 | 173.9 | 1.5 | 31.0 | 0.5 |
| 1 2 13 | 1.5540 | 59.43 | 2 | 171.9 | 1.4 | 36.8 | 0.8 |
| 1 1 −15 | 1.5505 | 59.58 | 2 | 102.4 | 0.5 | 52.4 | 1.5 |
| 1 −2 12 | 1.5502 | 59.59 | 2 | 213.1 | 2.2 | 49.0 | 1.3 |
| 1 −3 2 | 1.5497 | 59.61 | 2 | 168.6 | 1.4 | 29.7 | 0.5 |
| 1 3 4 | 1.5461 | 59.76 | 2 | 170.4 | 1.4 | 44.9 | 1.1 |
| 0 1 18 | 1.5420 | 59.94 | 2 | 206.2 | 2.0 | 37.5 | 0.8 |
| 0 3 10 | 1.5363 | 60.19 | 2 | 175.8 | 1.5 | 12.8 | 0.1 |
| 1 −3 3 | 1.5358 | 60.21 | 2 | 148.4 | 1.0 | 69.5 | 2.6 |
| 1 3 −3 | 1.5310 | 60.42 | 2 | 91.7 | 0.4 | 51.3 | 1.4 |
| 1 3 5 | 1.5305 | 60.44 | 2 | 190.0 | 1.7 | 61.1 | 2.0 |
| −1 3 5 | 1.5211 | 60.85 | 2 | 112.3 | 0.6 | 59.9 | 1.9 |
| 0 3 −9 | 1.5130 | 61.21 | 2 | 175.0 | 1.4 | 51.7 | 1.4 |
| 1 −1 16 | 1.5090 | 61.39 | 2 | 78.2 | 0.3 | 59.9 | 1.9 |
| 1 2 14 | 1.4985 | 61.87 | 2 | 213.3 | 2.0 | 21.8 | 0.3 |
| 0 3 11 | 1.4949 | 62.03 | 2 | 216.1 | 2.1 | 68.2 | 2.4 |
| 1 −2 13 | 1.4949 | 62.03 | 2 | 190.3 | 1.6 | 41.9 | 0.9 |
| 1 2 −13 | 1.4740 | 63.01 | 2 | 185.0 | 1.5 | 34.8 | 0.6 |
| 0 3 −10 | 1.4712 | 63.15 | 2 | 178.2 | 1.4 | 29.8 | 0.5 |
| 0 1 19 | 1.4662 | 63.39 | 2 | 182.7 | 1.4 | 50.2 | 1.3 |
| 0 3 12 | 1.4529 | 64.03 | 2 | 185.1 | 1.4 | 29.6 | 0.4 |
| 1 2 15 | 1.4448 | 64.44 | 2 | 182.2 | 1.4 | 28.0 | 0.4 |
| −1 2 15 | 1.4225 | 65.58 | 2 | 194.5 | 1.5 | 9.6 | 0.0 |
| 1 2 −14 | 1.4212 | 65.64 | 2 | 163.8 | 1.1 | 67.7 | 2.2 |
| 2 2 5 | 1.3953 | 67.02 | 2 | 203.3 | 1.6 | 37.4 | 0.7 |
| −1 2 16 | 1.3718 | 68.32 | 2 | 165.2 | 1.0 | 66.9 | 2.0 |
| 2 −2 6 | 1.3601 | 68.99 | 2 | 210.5 | 1.6 | 66.2 | 2.0 |

### Limits

Texture, absorption, anomalous scattering and diffuse scattering are left out. The peaks' angles have no error bar, since the learned potential's relaxed structure is too far from DFT's for their lines to be compared. No thermal factors or expansion could be calculated for S187, since too many of its interpolated phonons in the learned potential are imaginary. Ordinary hydrogen gives neutrons a large incoherent background, and the deuteride's strengths would differ.
